# Simulated properties of NaB4SbF16, polymorph S870

The nominal charges in NaB4SbF16 are Na +1, B +3, Sb +3 and F -1. A structure search gave the polymorphs and their orderings their names. “The learned potential” is the interatomic potential of that search. These logs supplement a report on the compound, whose other calculations supply the inputs that aren't derived here.

S870, an ordered state, as relaxed in r²SCAN+rVV10 with no U, in fractional coordinates:
P1; a 4.417, b 4.502, c 14.562, α 85.7, β 89.8, γ 82.8
Na 0.454 0.432 0.090
B 0.104 0.938 0.644
B 0.100 0.194 0.291
B 0.586 0.494 0.472
B 0.948 0.934 0.084
Sb 0.471 0.291 0.841
F 0.187 0.767 0.576
F 0.261 0.961 0.082
F 0.205 0.914 0.313
F 0.392 0.561 0.937
F 0.345 0.396 0.437
F 0.806 0.089 0.005
F 0.752 0.320 0.534
F 0.818 0.057 0.162
F 0.660 0.759 0.446
F 0.900 0.378 0.835
F 0.384 0.636 0.754
F 0.912 0.629 0.085
F 0.256 0.165 0.659
F 0.261 0.363 0.237
F 0.843 0.317 0.326
F 0.852 0.908 0.689
Na has 8 F at 2.27–2.45 Å; B has 3 or 4 F at 1.30–1.40 Å; Sb has 3 F at 1.93–1.98 Å.
By those neighbours, the Na polyhedra share corners with one another and form sheets; no two B share an anion; no two Sb share an anion. All the bonds between cations and anions together form isolated groups and sheets.

A calculation below may use another cell or other axes, or relax the structure again.

## Thermal expansion and heat capacity of polymorph S870

The phonons here are calculated in the learned interatomic potential that was used for the structure search.

### Polymorph S870

The structure (P1, 22 atoms) was taken from DFT and relaxed again in the learned potential, since phonons need a structure at rest in the forces that are used. Its volume went from 13.023 to 13.719 Å³ per atom, a change of 5.3%, and the furthest that an atom moved within the cell was 0.138 Å. The conventional cell is then a = 4.466, b = 4.564 and c = 14.958 Å, with α = 86.0°, β = 90.5° and γ = 82.9°.

The force constants come from moving each of the 22 atoms of the primitive cell by ±0.02 Å along three axes, in a supercell of 2398 atoms. On a mesh of 14×14×4 wave vectors, which avoids Γ, the frequencies reach 45.87 THz and average 12.86 THz. As interpolated, the lowest is imaginary, at 0.55i THz, and the 0.48% of the modes that are imaginary or under 0.1 THz are left out of every sum.



The harmonic modes give the following.

| T (K) | Heat capacity at a fixed cell (J/(K mol of atoms)) | Vibrational entropy (J/(K mol of atoms)) |
| --- | --- | --- |
| 50 | 7.05 | 5.11 |
| 100 | 11.04 | 11.42 |
| 150 | 13.31 | 16.35 |
| 200 | 15.09 | 20.43 |
| 250 | 16.53 | 23.96 |
| 300 | 17.70 | 27.08 |
| 350 | 18.67 | 29.88 |
| 400 | 19.48 | 32.43 |
| 450 | 20.16 | 34.77 |
| 500 | 20.73 | 36.92 |
| 600 | 21.63 | 40.78 |
| 700 | 22.29 | 44.17 |
| 800 | 22.77 | 47.18 |
| 900 | 23.14 | 49.88 |
| 1000 | 23.42 | 52.34 |

As a test, six supercells were drawn from the harmonic phonons' own distribution of displacements, with zero-point motion. This is the rms force that the harmonic constants miss in them, as a share of the whole, at the first of 100, 300 and 600 K where it passes 40%. The test's supercell is smaller than the phonons', and has harmonic constants of its own. A large share need not shift an element's mean frequency much.

| T (K) | All atoms of S870 | B | F | Na | Sb |
| --- | --- | --- | --- | --- | --- |
| 100 | 43% | 26% | 54% | 34% | 24% |

Polymorph S870's thermal expansion couldn't be calculated. To first order, warming to 300 K would strain it by 3.4% in the mean and 22.6% along one direction, and that theory is used only up to 1.7% and 3%. On the 14×14×4 mesh that gives the expansion, which can miss softer modes between its points, its lowest interpolated branch reaches 0.55i THz, and so soft a branch can make the strains from warming far too large. For these phonons DFT's structure of S870 was relaxed afresh in the learned potential, which changed it by 5.3% in volume and up to 0.14 Å in an atom's place. The phonons are those of the result, which can differ from the search's structure too. With the force constants interpolated between the supercell's own wave vectors, S870 has imaginary modes down to 0.65i THz, which are left out of any sum that meets them. At q = (−1/2, 0, −1/2) in the conventional cell's reciprocal axes, interpolation gives 0.42i THz, and a supercell that holds that wave vector gives 0.41i THz. So the structure may distort when cold, and values that hang on the lowest modes are unsure. In S870 43% of the rms force at 100 K isn't harmonic, so its values at that temperature and above are rough. No separate long-range electric term is added to the phonons, so the splitting of longitudinal from transverse optical modes is missing at Γ and rough near it. Values above room temperature assume that the phase survives.

Further known sources of error: the form of the fit or interpolation.

## Thermal conductivity of the lattice of polymorph S870

The phonons here are calculated in the learned interatomic potential that was used for the structure search.

Phonons carry heat in two ways. Each mode travels as a particle until it is scattered, which gives κ = Σ c·v·v·τ/V from its heat capacity c, group velocity v and lifetime τ. Where branches lie closer together than their widths, heat also passes between them like a wave. That second part, the coherence, comes from the terms of the Green–Kubo formula that join two different branches at one wave vector, each weighted by a Lorentzian of their difference in frequency with the sum of their widths. It is negligible in simple crystals, but its share grows with temperature, and it can dominate in large or soft cells. Both need the modes' widths, and so the cubic part of the energy.

### Polymorph S870

The structure (22 atoms in the primitive cell) is at rest in the potential, and its harmonic constants come from a supercell of 2398 atoms.

#### How anharmonic it is

Six supercells were drawn at each temperature from the harmonic phonons' own distribution of displacements, with zero-point motion and without modes under 0.3 THz. The measure is the rms of the force that the harmonic constants miss, over the rms of the whole force. The test's supercell is smaller than the phonons', and has harmonic constants of its own. Perturbation theory is taken here to be rough where that passes 0.4.

| T (K) | All atoms | B | F | Na | Sb |
| --- | --- | --- | --- | --- | --- |
| 100 | 0.427 | 0.256 | 0.536 | 0.340 | 0.243 |
| 300 | 0.899 | 0.474 | 0.945 | 0.540 | 0.704 |
| 600 | 0.999 | 0.780 | 0.999 | 0.738 | 0.859 |

#### Third-order force constants

Each atom of the primitive cell was moved by ±0.03 Å along each axis, together with each atom within 5.23 Å of it, in a supercell of 176 atoms. That took 37,512 supercells. From the force F on a third atom, Φ = −[F(+,+) − F(+,−) − F(−,+) + F(−,−)]/(4h²), where h is the step. The constants were kept for the 23,896 ordered sets of three atoms, the first in the primitive cell, that all lie within that range of one another. They should not depend on the order of the three, and averaging over the orders changed them by 0.25%. They should also sum to zero over any one atom, since moving the whole crystal costs nothing. The cut-off breaks that rule slightly, and restoring it changed them by 0.22%.

#### Widths

A mode decays into two others, or merges with one, at a rate given by the golden rule, and its width is that rate over 2π. The sum runs over a mesh of 300 wave vectors, of which 152 are distinct, with tetrahedra for the conservation of energy. Natural isotopes add a width that doesn't depend on temperature. Widths here are full widths in THz, and a lifetime is τ = 1/(2π × width). These are the optical modes at Γ. The rule fails for a mode that is wider than its frequency, and overstates the isotopes' width in a flat branch. No separate long-range electric term is added to the phonons, so the splitting of longitudinal from transverse optical modes is missing at Γ and rough near it.

| Mode | THz | Width at 100 K | 300 K | 600 K | From isotopes | Lifetime at 300 K (ps) |
| --- | --- | --- | --- | --- | --- | --- |
| 4 | 0.67 | overdamped | overdamped | overdamped | 0.0000 | overdamped |
| 5 | 0.87 | 0.4209 | overdamped | overdamped | 0.0000 | overdamped |
| 6 | 1.13 | 0.5233 | overdamped | overdamped | 0.0000 | overdamped |
| 7 | 1.18 | 0.1771 | 0.5501 | 1.1042 | 0.0000 | 0.289 |
| 8 | 1.34 | 0.6441 | overdamped | overdamped | 0.0000 | overdamped |
| 9 | 1.53 | 0.7603 | overdamped | overdamped | 0.0000 | overdamped |
| 10 | 1.61 | 0.9954 | overdamped | overdamped | 0.0000 | overdamped |
| 11 | 1.79 | 0.2682 | 0.8213 | 1.6475 | 0.0001 | 0.194 |
| 12 | 1.89 | 0.3514 | 1.0777 | overdamped | 0.0001 | 0.148 |
| 13 | 2.15 | 0.4704 | 1.4268 | overdamped | 0.0001 | 0.112 |
| 14 | 2.31 | 0.4630 | 1.4046 | overdamped | 0.0002 | 0.113 |
| 15 | 2.34 | 0.4196 | 1.2638 | overdamped | 0.0001 | 0.126 |
| 16 | 2.40 | 0.5401 | 1.6373 | overdamped | 0.0001 | 0.0972 |
| 17 | 2.69 | 0.3788 | 1.1584 | 2.3223 | 0.0001 | 0.137 |
| 18 | 2.77 | 0.4698 | 1.4445 | overdamped | 0.0002 | 0.110 |
| 19 | 2.94 | 0.3776 | 1.1580 | 2.3225 | 0.0002 | 0.137 |
| 20 | 3.15 | 0.9382 | 2.8127 | overdamped | 0.0003 | 0.0566 |
| 21 | 3.30 | 0.2750 | 0.8277 | 1.6563 | 0.0001 | 0.192 |
| 22 | 3.42 | 0.3371 | 1.0291 | 2.0627 | 0.0000 | 0.155 |
| 23 | 3.62 | 0.2747 | 0.8176 | 1.6351 | 0.0000 | 0.195 |
| 24 | 3.69 | 0.3323 | 0.9919 | 1.9835 | 0.0000 | 0.160 |
| 25 | 3.82 | 0.6288 | 1.8622 | 3.7206 | 0.0000 | 0.0855 |
| 26 | 4.02 | 0.6331 | 1.8689 | 3.7328 | 0.0000 | 0.0852 |
| 27 | 4.13 | 0.8190 | 2.4125 | overdamped | 0.0000 | 0.0660 |
| 28 | 4.54 | 0.3292 | 0.9507 | 1.8964 | 0.0000 | 0.167 |
| 29 | 4.66 | 0.4849 | 1.4029 | 2.7975 | 0.0000 | 0.113 |
| 30 | 5.04 | 0.3631 | 1.0496 | 2.0954 | 0.0000 | 0.152 |
| 31 | 5.20 | 0.2700 | 0.7903 | 1.5803 | 0.0000 | 0.201 |
| 32 | 5.77 | 0.7249 | 2.0136 | 4.0017 | 0.0000 | 0.0790 |
| 33 | 5.95 | 0.3721 | 1.0837 | 2.1628 | 0.0000 | 0.147 |
| 34 | 6.28 | 0.1152 | 0.3241 | 0.6443 | 0.0000 | 0.491 |
| 35 | 7.31 | 0.1873 | 0.5021 | 0.9933 | 0.0000 | 0.317 |
| 36 | 8.44 | 0.1547 | 0.4009 | 0.7920 | 0.0004 | 0.397 |
| 37 | 10.45 | 0.0098 | 0.0281 | 0.0567 | 0.0000 | 5.67 |
| 38 | 11.30 | 0.0727 | 0.2195 | 0.4491 | 0.0000 | 0.725 |
| 39 | 13.76 | 0.2938 | 0.9603 | 1.9499 | 0.0000 | 0.166 |
| 40 | 14.22 | 0.1811 | 0.5630 | 1.1323 | 0.0307 | 0.268 |
| 41 | 14.26 | 0.0860 | 0.2695 | 0.5434 | 0.0037 | 0.583 |
| 42 | 14.33 | 0.0583 | 0.1869 | 0.3789 | 0.0256 | 0.749 |
| 43 | 14.37 | 0.0405 | 0.1347 | 0.2763 | 0.0033 | 1.15 |
| 44 | 14.41 | 0.0312 | 0.1052 | 0.2157 | 0.0132 | 1.34 |
| 45 | 14.50 | 0.0828 | 0.2524 | 0.5070 | 0.0294 | 0.565 |
| 46 | 15.73 | 0.0483 | 0.1105 | 0.2170 | 0.0378 | 1.07 |
| 47 | 16.07 | 0.0117 | 0.0393 | 0.0853 | 0.0058 | 3.53 |
| 48 | 16.58 | 0.0273 | 0.0692 | 0.1416 | 0.0038 | 2.18 |
| 49 | 16.97 | 0.2134 | 0.6352 | 1.2810 | 0.0323 | 0.238 |
| 50 | 18.26 | 0.1325 | 0.3699 | 0.7336 | 0.0000 | 0.430 |
| 51 | 19.32 | 0.1059 | 0.2707 | 0.5289 | 0.1082 | 0.420 |
| 52 | 19.61 | 0.2122 | 0.5552 | 1.0881 | 0.3540 | 0.175 |
| 53 | 19.94 | 0.1944 | 0.5393 | 1.0652 | 0.3335 | 0.182 |
| 54 | 23.59 | 0.0031 | 0.0069 | 0.0135 | 0.0000 | 23.0 |
| 55 | 26.57 | 0.0380 | 0.1156 | 0.2345 | 0.0004 | 1.37 |
| 56 | 26.67 | 0.0255 | 0.0747 | 0.1522 | 0.0001 | 2.13 |
| 57 | 26.75 | 0.0288 | 0.0845 | 0.1708 | 0.0000 | 1.88 |
| 58 | 31.97 | 0.2178 | 0.3984 | 0.7280 | 0.0000 | 0.399 |
| 59 | 32.68 | 0.1448 | 0.4562 | 0.9260 | 0.5349 | 0.161 |
| 60 | 33.99 | 0.2088 | 0.5736 | 1.1266 | 0.4284 | 0.159 |
| 61 | 42.49 | 0.1139 | 0.3413 | 0.6918 | 0.0000 | 0.466 |
| 62 | 42.88 | 0.1624 | 0.5297 | 1.0819 | 1.9379 | 0.0645 |
| 63 | 43.16 | 0.1823 | 0.5724 | 1.1629 | 2.0148 | 0.0615 |
| 64 | 43.68 | 0.3955 | 1.1292 | 2.2377 | 0.8322 | 0.0811 |
| 65 | 44.03 | 0.5261 | 1.4864 | 2.9338 | 1.1953 | 0.0593 |
| 66 | 44.49 | 0.3107 | 0.8880 | 1.7573 | 0.8273 | 0.0928 |

Over the whole mesh at 300 K, with the branches numbered by frequency and the means weighted by heat capacity:

| Branch | Mean THz | Heat capacity (kJ/(m³ K)) | Mean speed (km/s) | Mean width (THz) | Particle conductivity (mW/(m K)) |
| --- | --- | --- | --- | --- | --- |
| 1 | 0.34 | 31.7 | 1.582 | overdamped | 0.9 |
| 2 | 0.74 | 45.5 | 0.674 | overdamped | 1.1 |
| 3 | 1.01 | 45.5 | 0.746 | overdamped | 1.1 |
| 4 | 1.20 | 45.6 | 0.716 | overdamped | 1.4 |
| 5 | 1.34 | 45.6 | 0.726 | overdamped | 1.3 |
| 6 | 1.49 | 45.5 | 0.629 | overdamped | 0.9 |
| 7 | 1.61 | 45.5 | 0.551 | overdamped | 0.6 |
| 8 | 1.73 | 45.5 | 0.531 | overdamped | 0.6 |
| 9 | 1.82 | 45.4 | 0.461 | overdamped | 0.4 |
| 10 | 1.92 | 45.4 | 0.474 | overdamped | 0.4 |
| 11 | 2.04 | 45.3 | 0.458 | 1.6596 | 0.5 |
| 12 | 2.16 | 45.3 | 0.429 | 1.7838 | 0.4 |
| 13 | 2.26 | 45.3 | 0.368 | 1.7602 | 0.2 |
| 14 | 2.35 | 45.2 | 0.380 | 1.5529 | 0.3 |
| 15 | 2.45 | 45.2 | 0.321 | 1.5384 | 0.2 |
| 16 | 2.54 | 45.1 | 0.367 | 1.4739 | 0.3 |
| 17 | 2.67 | 45.1 | 0.368 | 1.2257 | 0.3 |
| 18 | 2.82 | 45.0 | 0.367 | 1.2981 | 0.4 |
| 19 | 2.94 | 44.9 | 0.348 | 1.3149 | 0.3 |
| 20 | 3.09 | 44.8 | 0.363 | 1.8609 | 0.3 |
| 21 | 3.22 | 44.7 | 0.295 | 1.5931 | 0.2 |
| 22 | 3.35 | 44.7 | 0.399 | 1.5587 | 0.3 |
| 23 | 3.51 | 44.6 | 0.250 | 1.3960 | 0.1 |
| 24 | 3.63 | 44.5 | 0.225 | 1.3816 | 0.1 |
| 25 | 3.78 | 44.4 | 0.281 | 1.8656 | 0.1 |
| 26 | 3.87 | 44.3 | 0.275 | 1.7102 | 0.1 |
| 27 | 4.14 | 44.1 | 0.283 | 1.8149 | 0.2 |
| 28 | 4.38 | 43.9 | 0.280 | 1.3525 | 0.2 |
| 29 | 4.55 | 43.8 | 0.266 | 1.2685 | 0.2 |
| 30 | 4.82 | 43.5 | 0.481 | 1.1257 | 0.6 |
| 31 | 5.05 | 43.3 | 0.421 | 0.9701 | 0.6 |
| 32 | 5.73 | 42.7 | 0.329 | 1.2370 | 0.3 |
| 33 | 5.99 | 42.4 | 0.421 | 1.3588 | 0.4 |
| 34 | 6.63 | 41.7 | 0.591 | 0.3866 | 2.4 |
| 35 | 7.57 | 40.5 | 0.476 | 0.5258 | 1.2 |
| 36 | 8.54 | 39.2 | 0.314 | 0.4796 | 0.6 |
| 37 | 10.62 | 36.2 | 0.225 | 0.0345 | 3.1 |
| 38 | 11.42 | 34.9 | 0.196 | 0.2305 | 0.4 |
| 39 | 14.17 | 30.3 | 0.352 | 0.3556 | 1.8 |
| 40 | 14.28 | 30.1 | 0.151 | 0.2670 | 0.4 |
| 41 | 14.33 | 30.1 | 0.123 | 0.1700 | 0.3 |
| 42 | 14.40 | 29.9 | 0.103 | 0.1990 | 0.1 |
| 43 | 14.44 | 29.9 | 0.104 | 0.2325 | 0.2 |
| 44 | 14.50 | 29.8 | 0.103 | 0.2464 | 0.2 |
| 45 | 15.24 | 28.5 | 1.086 | 0.4227 | 6.5 |
| 46 | 15.78 | 27.6 | 0.220 | 0.2094 | 0.5 |
| 47 | 15.94 | 27.3 | 0.273 | 0.2650 | 0.6 |
| 48 | 16.45 | 26.5 | 0.183 | 0.1386 | 0.4 |
| 49 | 16.91 | 25.7 | 0.799 | 0.4908 | 2.2 |
| 50 | 18.39 | 23.3 | 0.273 | 0.4759 | 0.4 |
| 51 | 18.89 | 22.5 | 0.552 | 1.6965 | 0.7 |
| 52 | 19.58 | 21.4 | 0.346 | 1.5882 | 0.2 |
| 53 | 19.87 | 21.0 | 0.494 | 0.6852 | 0.6 |
| 54 | 23.61 | 15.6 | 0.047 | 0.0060 | 0.4 |
| 55 | 26.58 | 12.1 | 0.042 | 0.1028 | 0.0 |
| 56 | 26.67 | 12.0 | 0.048 | 0.0516 | 0.0 |
| 57 | 26.73 | 12.0 | 0.042 | 0.0771 | 0.0 |
| 58 | 32.55 | 6.9 | 0.976 | 1.9320 | 0.5 |
| 59 | 33.21 | 6.4 | 1.159 | 1.4774 | 0.8 |
| 60 | 34.18 | 5.8 | 1.146 | 1.5105 | 0.6 |
| 61 | 42.77 | 2.3 | 0.595 | 2.5007 | 0.0 |
| 62 | 43.04 | 2.2 | 0.615 | 2.7400 | 0.0 |
| 63 | 43.45 | 2.1 | 0.680 | 3.2960 | 0.0 |
| 64 | 44.07 | 2.0 | 0.547 | 4.2862 | 0.0 |
| 65 | 44.58 | 1.9 | 0.739 | 2.7965 | 0.0 |
| 66 | 45.22 | 1.7 | 1.035 | 1.8131 | 0.1 |

The heat capacity comes to 2.14 MJ/(m³ K), and the last column to 0.0407 W/(m K). The mean mode moves at 0.42 km/s. Weighted by the particle conductivity, the median speed is 0.89 km/s, the median lifetime 0.22 ps and the median mean free path 0.27 nm.

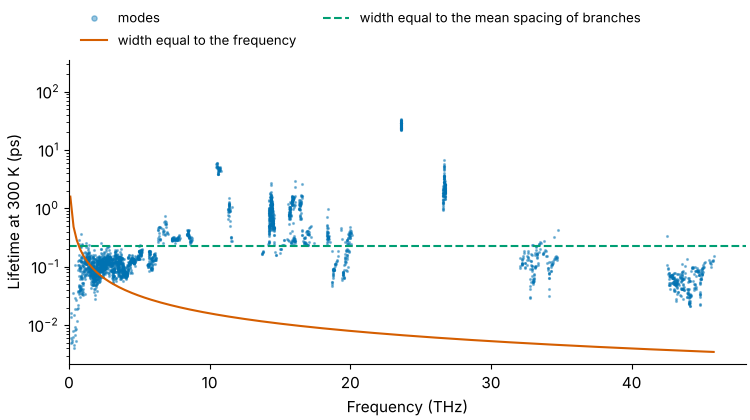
The lifetimes at 300 K of 2,500 modes of S870, picked at random from the mesh's distinct wave vectors. Modes below the dashed line overlap their neighbours, as do some above it where branches crowd. Below the solid line a mode would hardly oscillate, and 287 of those drawn lie there.

#### The conductivity

Conductivities are in W/(m K). x, y and z are the Cartesian axes in which the conventional cell's unit vectors are a = (−1.000, −0.003, 0.003), b = (−0.126, 0.992, 0.000), c = (0.006, 0.071, −0.997).

| T (K) | xx | yy | zz | yz | xz | xy | Mean as particles | Mean between branches | Mean in total | Width ÷ frequency, capped at 100%, mean by heat capacity |
| --- | --- | --- | --- | --- | --- | --- | --- | --- | --- | --- |
| 50 | 1.006 | 0.814 | 0.702 | −0.176 | −0.312 | 0.080 | 0.068 | 0.773 | 0.841 | 19.5% |
| 100 | 1.704 | 1.413 | 1.190 | −0.332 | −0.603 | 0.154 | 0.051 | 1.385 | 1.436 | 26.6% |
| 150 | 2.250 | 1.915 | 1.569 | −0.472 | −0.833 | 0.207 | 0.047 | 1.864 | 1.911 | 32.5% |
| 200 | 2.671 | 2.339 | 1.875 | −0.591 | −1.004 | 0.242 | 0.045 | 2.250 | 2.295 | 36.8% |
| 300 | 3.244 | 3.003 | 2.324 | −0.770 | −1.213 | 0.272 | 0.041 | 2.816 | 2.857 | 42.5% |
| 400 | 3.596 | 3.485 | 2.623 | −0.882 | −1.313 | 0.269 | 0.037 | 3.198 | 3.235 | 46.2% |
| 500 | 3.829 | 3.838 | 2.828 | −0.945 | −1.356 | 0.248 | 0.034 | 3.465 | 3.499 | 48.7% |
| 600 | 3.992 | 4.101 | 2.973 | −0.973 | −1.370 | 0.220 | 0.031 | 3.658 | 3.689 | 50.4% |
| 750 | 4.160 | 4.382 | 3.120 | −0.976 | −1.364 | 0.174 | 0.028 | 3.860 | 3.887 | 52.0% |
| 900 | 4.274 | 4.575 | 3.215 | −0.950 | −1.344 | 0.130 | 0.025 | 3.996 | 4.021 | 53.1% |

At 300 K the principal values are 1.33, 2.83 and 4.41, and the terms between branches give 99% of the mean. From 300 to 600 K the mean goes as T to the power 0.37, where particles with a classical heat capacity would give −1. The value at 50 K hangs on few modes, and is the least sure.

With the heat capacity C, the mean conductivity gives the diffusivity κ/C, which sets how fast a change of temperature spreads, and the effusivity √(κC), which sets how much heat a surface takes up.

| T (K) | κ (W/(m K)) | C (MJ/(m³ K)) | Diffusivity (mm²/s) | Effusivity (W √s/(m² K)) |
| --- | --- | --- | --- | --- |
| 100 | 1.44 | 1.34 | 1.07 | 1390 |
| 300 | 2.86 | 2.14 | 1.33 | 2470 |
| 600 | 3.69 | 2.62 | 1.41 | 3110 |

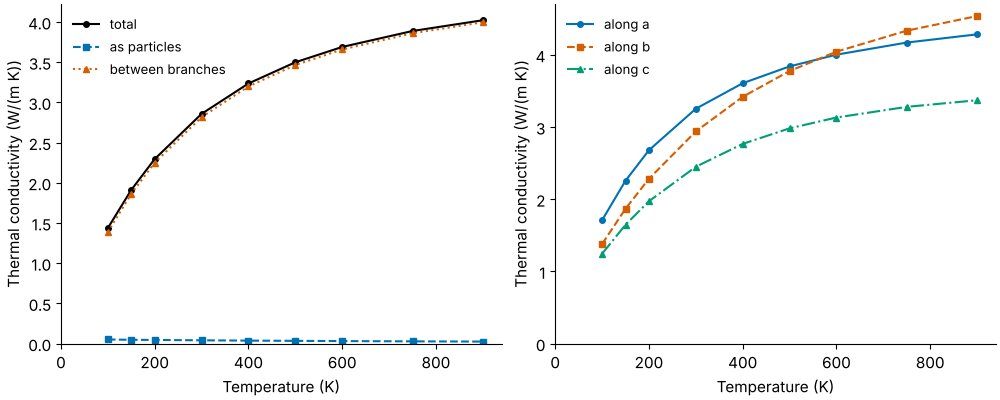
The lattice's thermal conductivity of S870, from the first run (on a mesh, with Lorentzian lines), as the mean over directions with its two parts (left), and in total along the conventional cell's axes (right).

#### Which phonons carry it

| Frequency (THz) | Particle conductivity at 300 K (mW/(m K)) |
| --- | --- |
| 0.00 to 2.29 | 9.7 |
| 2.29 to 4.59 | 3.7 |
| 4.59 to 6.88 | 4.1 |
| 6.88 to 9.17 | 1.9 |
| 9.17 to 11.47 | 3.5 |
| 11.47 to 13.76 | 0.1 |
| 13.76 to 16.06 | 10.6 |
| 16.06 to 18.35 | 2.7 |
| 18.35 to 20.64 | 1.9 |
| 20.64 to 22.94 | 0.0 |
| 22.94 to 25.23 | 0.4 |
| 25.23 to 27.52 | 0.1 |
| 27.52 to 29.82 | 0.0 |
| 29.82 to 32.11 | 0.0 |
| 32.11 to 34.41 | 1.8 |
| 34.41 to 36.70 | 0.1 |
| 36.70 to 38.99 | 0.0 |
| 38.99 to 41.29 | 0.0 |
| 41.29 to 43.58 | 0.1 |
| 43.58 to 45.87 | 0.1 |

| Mean free path up to (nm) | Share of the particle conductivity |
| --- | --- |
| 0.030 | 2.5% |
| 0.060 | 11.0% |
| 0.12 | 27.3% |
| 0.24 | 46.0% |
| 0.48 | 66.6% |
| 0.96 | 90.9% |
| 1.9 | 99.6% |

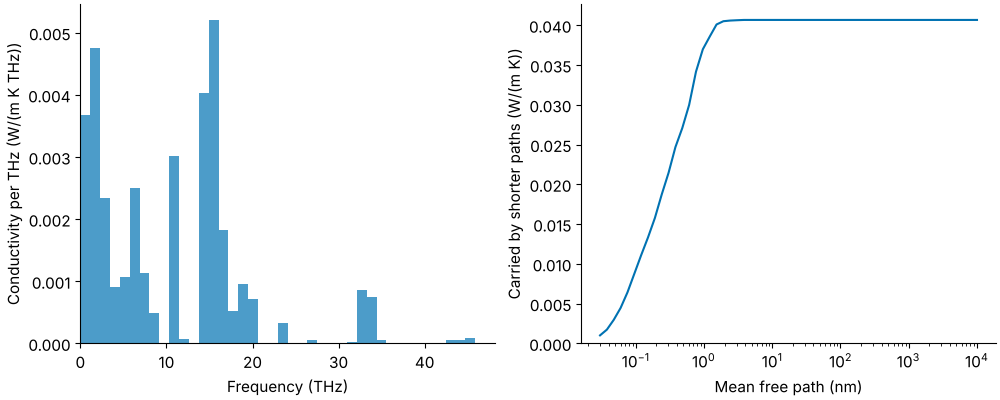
Which phonons of S870 carry the particle part of the conductivity at 300 K, by frequency (left) and accumulated over mean free path (right). Half of it comes from under 10.6 THz, and half from paths shorter than 0.27 nm.

Walls a distance L apart add a rate of about v/L to each mode. This is the mean conductivity with them, taking the terms between branches as unchanged, beside that of an isotopically pure crystal.

| T (K) | Large crystal | L = 10 nm | L = 30 nm | L = 100 nm | L = 1,000 nm | No isotopes |
| --- | --- | --- | --- | --- | --- | --- |
| 100 | 1.44 | 1.43 | 1.43 | 1.44 | 1.44 | 1.44 |
| 300 | 2.86 | 2.86 | 2.86 | 2.86 | 2.86 | 2.86 |
| 600 | 3.69 | 3.69 | 3.69 | 3.69 | 3.69 | unbounded in this theory |

#### Convergence

At 300 K, as means over directions in W/(m K):

| Run | Wave vectors | Range of the constants (Å) | As particles | Between branches | Total |
| --- | --- | --- | --- | --- | --- |
| Main | 300 | 5.23 | 0.041 | 2.816 | 2.857 |
| Coarser mesh | 128 | 5.23 | 0.044 | 1.902 | 1.946 |
| Coarser mesh and shorter range | 128 | 4.28 | 0.048 | 1.257 | 1.306 |

The runs' differences give an error bar on the mean at 300 K. Where the finer mesh gives more, what a mesh misses is taken to go as its spacing.

| Source | Arithmetic | Change (W/(m K)) |
| --- | --- | --- |
| Mesh, carried on to an endless one | (2.857 − 1.946)/(∛(300/128) − 1) | 2.775 |
| Range of the constants | 1.306 − 1.946 | −0.640 |

The root of the sum of their squares is 2.848 W/(m K).

A finite mesh misses the longest sound waves, and relaxation times treat collisions that keep the crystal momentum as if they resisted the flow. Both tend to make the value too low, and leaving out four-phonon scattering and defects makes it too high.

### The polymorph's values

At 300 K the mean is 3 ± 3 W/(m K). That bar is the mean's alone, and covers the mesh and the range of the third-order constants, but those constants weren't tested against DFT for S870. It doesn't cover the harmonic supercell's size, four-phonon scattering, the shift of frequencies with temperature or defects, which may matter more.

At 300 K S870 conducts 3.25, 2.94 and 2.45 W/(m K) along its conventional axes a, b and c. Half of its particle part comes from mean free paths under 0.27 nm, and grains of 30 nm would bring the mean down to 2.86 W/(m K).

The formula for the coherence counts beating within one layer, chain or molecular unit as flow, even where no force joins that unit to the next. So it can overstate the conductivity across weak bonds, and with it the mean, which the bar doesn't cover. In S870 a coarser mesh changes the value at 300 K by −32%, so it isn't converged to better than that. In S870 a shorter range for the third-order constants changes the value by −33%, so it isn't converged in that range. In S870 the modes' widths at 300 K average 43% of their frequencies, counting none as over 100%, and modes wider than their frequency hold 15.8% of the heat capacity. The theory takes the widths to be small, so the value is far rougher than its bar. For these phonons DFT's structure of S870 was relaxed afresh in the learned potential, which changed it by 5.3% in volume and up to 0.14 Å in an atom's place. The phonons are those of the result, which can differ from the search's structure too. With the force constants interpolated between the supercell's own wave vectors, S870 has imaginary modes down to 0.65i THz, which are left out of any sum that meets them. At q = (−1/2, 0, −1/2) in the conventional cell's reciprocal axes, interpolation gives 0.42i THz, and a supercell that holds that wave vector gives 0.41i THz. So the structure may distort when cold, and values that hang on the lowest modes are unsure. In S870 43% of the rms force at 100 K isn't harmonic, so its values at that temperature and above are rough. No separate long-range electric term is added to the phonons, so the splitting of longitudinal from transverse optical modes is missing at Γ and rough near it. The values are for a perfect crystal, and assume that the phase survives at each temperature.

The terms between branches give each mode a Lorentzian line, whose tails are far too heavy for a mode that is wider than its frequency. With so much of the heat capacity in such modes, this conductivity is probably far too high, and neither it nor any figure drawn from it should be used.

These values are the first run's, whose Lorentzian lines overstate the terms between branches. Those of the later run, with no mesh and with damped oscillators, replace them.

## Inelastic neutron scattering of polymorph S870

The phonons here are calculated in the learned interatomic potential that was used for the structure search.

A neutron that creates a phonon loses that phonon's energy, so the scattering at each momentum transfer Q maps the spectrum. For one mode of angular frequency ω and eigenvector e, the strength is |Σ b·exp(−Q·U·Q/2)·(Q·e)/√m|²·(n + 1)·ħ/(2ω). Σ runs over the primitive cell's N atoms, b is the natural element's coherent scattering length in pymatgen's table, U the atom's mean square displacement, m its mass and n the mode's occupation. The dynamical matrix is taken at Q with the atoms' positions in its phases, so e already holds the phase factor through which the atoms interfere. S(Q, E) is the sum of the strengths in an energy bin, averaged over the directions of Q, and divided by N and by the bin's width. Modes under 0.1 THz are left out.

### Polymorph S870

The phonons are the learned potential's, from a supercell of 2398 atoms. In each of 40 shells of Q, 0.25 1/Å thick, 100 vectors were drawn at random. The table gives S(Q, E) in thousandths of fm² per meV and atom, averaged over ranges of Q in 1/Å. Empty rows are skipped. Below the optical modes the scattering comes from few of the vectors, and is the least sure. Warming fills the low modes, but its thermal factor also weakens every one-phonon line, so the warm spectrum can lie under the cold one at high energies.

| Energy (meV) | 20 K, Q 0 to 2 | 20 K, Q 2 to 4 | 20 K, Q 4 to 6 | 20 K, Q 6 to 8 | 20 K, Q 8 to 10 | 300 K, Q 2 to 10 |
| --- | --- | --- | --- | --- | --- | --- |
| 0.0 to 2.6 | 22.8 | 207.2 | 440.5 | 559.2 | 556.3 | 430.0 |
| 2.6 to 5.2 | 15.3 | 106.7 | 253.1 | 366.3 | 406.0 | 236.9 |
| 5.2 to 7.8 | 18.7 | 118.3 | 284.5 | 448.0 | 537.0 | 214.6 |
| 7.8 to 10.4 | 17.9 | 100.6 | 264.8 | 409.9 | 479.3 | 153.8 |
| 10.4 to 13.0 | 12.3 | 65.4 | 150.6 | 237.8 | 297.8 | 88.7 |
| 13.0 to 15.6 | 9.3 | 56.8 | 129.3 | 211.5 | 267.4 | 73.6 |
| 15.6 to 18.2 | 5.0 | 29.9 | 70.3 | 106.5 | 134.7 | 30.9 |
| 18.2 to 20.8 | 3.5 | 20.9 | 47.8 | 73.9 | 98.1 | 20.7 |
| 20.8 to 23.4 | 1.2 | 5.1 | 12.3 | 20.2 | 26.7 | 7.1 |
| 23.4 to 26.0 | 1.6 | 6.3 | 18.5 | 29.7 | 41.0 | 10.5 |
| 26.0 to 28.6 | 0.9 | 4.9 | 11.9 | 19.9 | 25.5 | 5.0 |
| 28.6 to 31.2 | 0.6 | 2.9 | 6.6 | 11.3 | 15.6 | 2.7 |
| 31.2 to 33.7 | 0.6 | 2.7 | 7.0 | 12.4 | 15.1 | 2.6 |
| 33.7 to 36.3 | 0.9 | 4.5 | 9.8 | 17.2 | 22.2 | 3.9 |
| 41.5 to 44.1 | 0.5 | 2.6 | 7.7 | 11.1 | 15.1 | 2.5 |
| 44.1 to 46.7 | 0.2 | 1.2 | 3.0 | 4.9 | 6.5 | 1.1 |
| 46.7 to 49.3 | 0.7 | 3.3 | 9.2 | 15.9 | 19.9 | 3.8 |
| 54.5 to 57.1 | 0.0 | 0.1 | 0.3 | 0.5 | 0.4 | 0.1 |
| 57.1 to 59.7 | 1.6 | 6.7 | 33.6 | 40.1 | 44.3 | 3.5 |
| 59.7 to 62.3 | 0.9 | 3.6 | 16.1 | 18.5 | 20.5 | 1.4 |
| 62.3 to 64.9 | 0.2 | 1.5 | 5.6 | 7.6 | 12.1 | 1.9 |
| 64.9 to 67.5 | 0.6 | 3.5 | 15.9 | 22.9 | 30.8 | 5.4 |
| 67.5 to 70.1 | 0.5 | 2.9 | 11.8 | 15.4 | 23.9 | 3.8 |
| 70.1 to 72.7 | 0.2 | 1.2 | 2.9 | 5.0 | 6.7 | 0.9 |
| 72.7 to 75.3 | 0.0 | 0.0 | 0.1 | 0.1 | 0.1 | 0.0 |
| 75.3 to 77.9 | 0.5 | 3.7 | 9.7 | 15.3 | 22.3 | 2.5 |
| 77.9 to 80.5 | 0.1 | 1.6 | 4.5 | 6.5 | 10.4 | 0.9 |
| 80.5 to 83.1 | 0.3 | 5.1 | 13.3 | 18.1 | 26.0 | 2.4 |
| 83.1 to 85.7 | 0.0 | 0.2 | 0.4 | 0.6 | 1.2 | 0.1 |
| 96.1 to 98.7 | 0.6 | 1.2 | 5.4 | 8.5 | 10.3 | 2.0 |
| 109.0 to 111.6 | 1.4 | 3.5 | 11.9 | 16.7 | 18.0 | 1.4 |
| 129.8 to 132.4 | 0.0 | 0.0 | 0.0 | 0.1 | 0.0 | 0.0 |
| 132.4 to 135.0 | 0.2 | 1.3 | 2.2 | 4.3 | 5.8 | 1.4 |
| 135.0 to 137.6 | 0.3 | 3.1 | 4.3 | 10.7 | 12.7 | 2.8 |
| 137.6 to 140.2 | 0.1 | 1.7 | 1.8 | 4.8 | 6.7 | 1.5 |
| 140.2 to 142.8 | 0.1 | 2.0 | 2.6 | 6.8 | 8.4 | 2.0 |
| 142.8 to 145.4 | 0.0 | 0.2 | 0.4 | 0.9 | 1.0 | 0.3 |
| 173.9 to 176.5 | 0.1 | 0.8 | 1.1 | 1.9 | 3.2 | 0.2 |
| 176.5 to 179.1 | 0.3 | 4.1 | 4.7 | 9.4 | 13.2 | 1.1 |
| 179.1 to 181.7 | 0.2 | 2.0 | 2.4 | 4.7 | 6.8 | 0.6 |
| 181.7 to 184.3 | 0.2 | 2.8 | 3.4 | 7.0 | 9.0 | 0.7 |
| 184.3 to 186.9 | 0.1 | 2.4 | 2.8 | 5.1 | 7.6 | 0.6 |
| 186.9 to 189.5 | 0.1 | 0.9 | 1.1 | 2.3 | 3.0 | 0.2 |
| 189.5 to 192.1 | 0.0 | 0.0 | 0.1 | 0.1 | 0.2 | 0.0 |

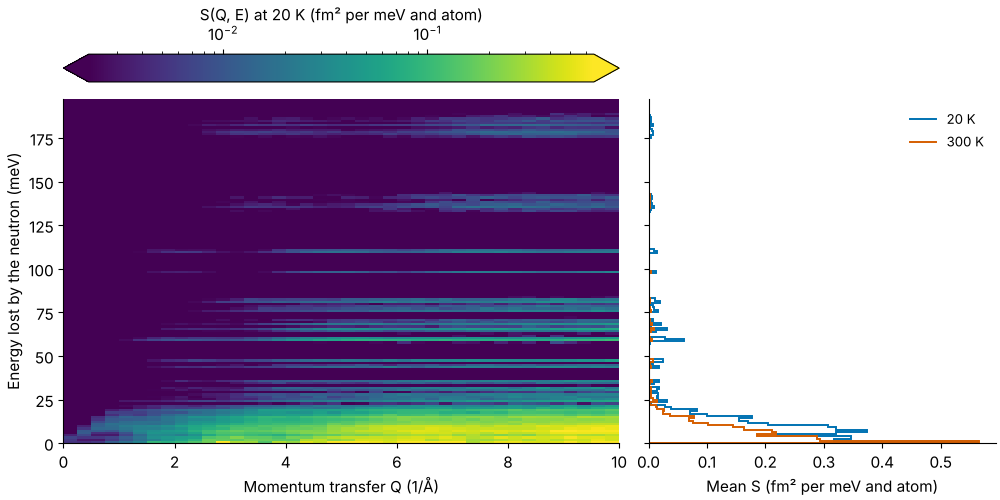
The coherent one-phonon scattering by a powder of S870 at 20 K (left, on a logarithmic scale), and its mean over Q from 2 to 10 1/Å at two temperatures (right). The speckle comes from sampling 100 vectors in each shell of Q.

These are the peaks of the mean spectrum at 20 K. A peak is a bin, 1.30 meV wide, that stands over three combined standard errors above the dip between it and any higher one. The search starts after the first bin that lies wholly above 0.1 THz, and at most the ten highest are listed.

| Energy (meV) | THz | S (fm² per meV and atom) | Standard error of S over ten batches of directions |
| --- | --- | --- | --- |
| 7.1 | 1.73 | 0.3731 | ±0.0048 |
| 14.9 | 3.61 | 0.1778 | ±0.0016 |
| 18.8 | 4.55 | 0.0822 | ±0.0013 |
| 24.0 | 5.81 | 0.0321 | ±0.0005 |
| 43.5 | 10.51 | 0.0182 | ±0.0005 |
| 47.4 | 11.46 | 0.0242 | ±0.0004 |
| 59.1 | 14.28 | 0.0602 | ±0.0005 |
| 65.6 | 15.85 | 0.0316 | ±0.0005 |
| 68.1 | 16.48 | 0.0209 | ±0.0003 |
| 81.1 | 19.62 | 0.0195 | ±0.0004 |

### Limits

As a test, six supercells were drawn from the harmonic phonons' own distribution of displacements, with zero-point motion. This is the rms force that the harmonic constants miss in them, as a share of the whole, at the first of 100, 300 and 600 K where it passes 40%. The test's supercell is smaller than the phonons', and has harmonic constants of its own. A large share need not shift an element's mean frequency much.

| T (K) | All atoms of S870 | B | F | Na | Sb |
| --- | --- | --- | --- | --- | --- |
| 100 | 43% | 26% | 54% | 34% | 24% |

The bars cover the sampling alone. Incoherent scattering, absorption, scattering by several phonons and the modes' widths are left out, as is which Q and E an instrument can reach. For these phonons DFT's structure of S870 was relaxed afresh in the learned potential, which changed it by 5.3% in volume and up to 0.14 Å in an atom's place. The phonons are those of the result, which can differ from the search's structure too. With the force constants interpolated between the supercell's own wave vectors, S870 has imaginary modes down to 0.65i THz, which are left out of any sum that meets them. At q = (−1/2, 0, −1/2) in the conventional cell's reciprocal axes, interpolation gives 0.42i THz, and a supercell that holds that wave vector gives 0.41i THz. So the structure may distort when cold, and values that hang on the lowest modes are unsure. In S870 43% of the rms force at 100 K isn't harmonic, so its values at that temperature and above are rough. No separate long-range electric term is added to the phonons, so the splitting of longitudinal from transverse optical modes is missing at Γ and rough near it. Neutrons are strongly absorbed by natural B, and that absorption is left out.

## Powder patterns and thermal motion of polymorph S870

DFT here is VASP in r²SCAN+rVV10.

The phonons here are calculated in the learned interatomic potential that was used for the structure search.

A powder pattern is how a laboratory would recognise the phase. The lines' places follow from the cell by Bragg's law, λ = 2d sin θ, and their strengths from the structure factor F = Σ f·exp(−2π² g·U·g)·exp(2πi g·r), summed over the atoms. Here g is the reciprocal vector of length 1/d, r an atom's place, U its tensor of mean square displacements, and f its scattering strength. For X-rays f starts at the atomic number and falls with sin θ/λ, and for neutrons it's a fixed length, which doesn't grow with the atomic number. Both come from standard tables for neutral, natural atoms. The wavelength is set to λ = 1.5406 Å (copper Kα₁) throughout.

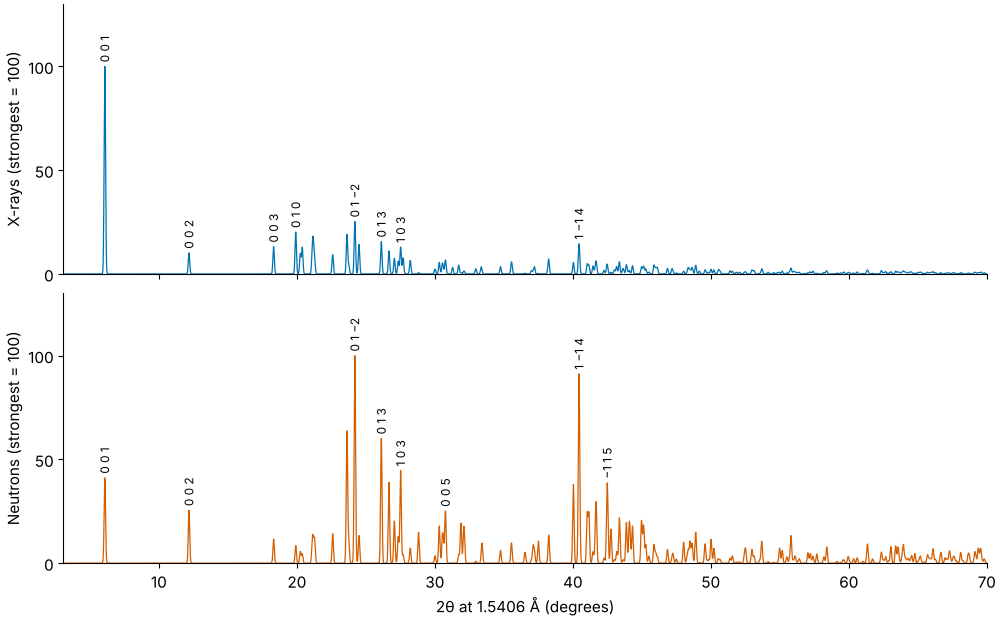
The calculated powder pattern of S870, for X-rays (top) and neutrons (bottom). Lines are given a full width of 0.12°, and some strong peaks are labelled, in the conventional cell of S870, by the reflection that adds the most at their top.

### Polymorph S870

DFT's static cell, in P1, has a = 4.417, b = 4.502 and c = 14.562 Å, with α = 85.7°, β = 89.8° and γ = 82.8°. No thermal expansion could be calculated for it, so that cell is used, and a warm sample's lines would shift.

#### Thermal motion

An atom of mass m has U = Σ E·e·e*/(m·ω²), averaged over the mesh's wave vectors and summed over the branches, where E is a mode's energy with its zero-point part and e the atom's part of its eigenvector. These come from the learned potential's harmonic phonons, on a mesh of 14×14×4. A finite mesh misses a little of the longest waves' motion. At 300 K the distinct sites have the following, in Å², with B = 8π²U for the mean.

| Element and Wyckoff letter | x | y | z | Least U | Middle | Greatest | Mean U | B |
| --- | --- | --- | --- | --- | --- | --- | --- | --- |
| B a | 0.1042 | 0.9384 | 0.6436 | 0.0403 | 0.0431 | 0.1440 | 0.0758 | 5.99 |
| B a | 0.1001 | 0.1938 | 0.2910 | 0.0364 | 0.0626 | 0.0900 | 0.0630 | 4.97 |
| B a | 0.5856 | 0.4935 | 0.4719 | 0.0416 | 0.0546 | 0.1064 | 0.0676 | 5.34 |
| B a | 0.9482 | 0.9336 | 0.0835 | 0.0158 | 0.0189 | 0.0364 | 0.0237 | 1.87 |
| F a | 0.1875 | 0.7672 | 0.5764 | 0.0430 | 0.0694 | 0.5512 | 0.2212 | 17.47 |
| F a | 0.2614 | 0.9610 | 0.0824 | 0.0158 | 0.0307 | 0.0734 | 0.0400 | 3.16 |
| F a | 0.2054 | 0.9142 | 0.3133 | 0.0413 | 0.0975 | 0.4684 | 0.2024 | 15.98 |
| F a | 0.3921 | 0.5606 | 0.9374 | 0.0316 | 0.0352 | 0.0577 | 0.0415 | 3.27 |
| F a | 0.3448 | 0.3956 | 0.4372 | 0.0504 | 0.0721 | 0.0870 | 0.0698 | 5.51 |
| F a | 0.8061 | 0.0887 | 0.0054 | 0.0267 | 0.0417 | 0.0478 | 0.0388 | 3.06 |
| F a | 0.7522 | 0.3198 | 0.5345 | 0.0420 | 0.1031 | 0.1501 | 0.0984 | 7.77 |
| F a | 0.8178 | 0.0574 | 0.1623 | 0.0258 | 0.0334 | 0.0412 | 0.0335 | 2.64 |
| F a | 0.6602 | 0.7590 | 0.4461 | 0.0548 | 0.0796 | 0.2581 | 0.1308 | 10.33 |
| F a | 0.9005 | 0.3777 | 0.8346 | 0.0320 | 0.0439 | 0.0835 | 0.0531 | 4.20 |
| F a | 0.3840 | 0.6356 | 0.7542 | 0.0260 | 0.0421 | 0.0744 | 0.0475 | 3.75 |
| F a | 0.9124 | 0.6288 | 0.0854 | 0.0185 | 0.0303 | 0.0613 | 0.0367 | 2.90 |
| F a | 0.2562 | 0.1650 | 0.6585 | 0.0434 | 0.0508 | 0.2194 | 0.1045 | 8.25 |
| F a | 0.2609 | 0.3633 | 0.2366 | 0.0413 | 0.0470 | 0.1175 | 0.0686 | 5.42 |
| F a | 0.8432 | 0.3169 | 0.3256 | 0.0402 | 0.0604 | 0.3500 | 0.1502 | 11.86 |
| F a | 0.8519 | 0.9076 | 0.6894 | 0.0414 | 0.0571 | 0.9571 | 0.3519 | 27.78 |
| Na a | 0.4544 | 0.4318 | 0.0902 | 0.0207 | 0.0269 | 0.0384 | 0.0287 | 2.26 |
| Sb a | 0.4712 | 0.2906 | 0.8408 | 0.0256 | 0.0281 | 0.0377 | 0.0305 | 2.41 |

| T (K) | Mean U of B | Mean U of F | Mean U of Na | Mean U of Sb |
| --- | --- | --- | --- | --- |
| 0 | 0.0054 | 0.0082 | 0.0052 | 0.0022 |
| 100 | 0.0206 | 0.0366 | 0.0110 | 0.0104 |
| 200 | 0.0389 | 0.0709 | 0.0196 | 0.0204 |
| 300 | 0.0575 | 0.1056 | 0.0287 | 0.0305 |
| 400 | 0.0762 | 0.1404 | 0.0379 | 0.0406 |
| 600 | 0.1137 | 0.2101 | 0.0564 | 0.0608 |
| 900 | 0.1701 | 0.3149 | 0.0844 | 0.0911 |

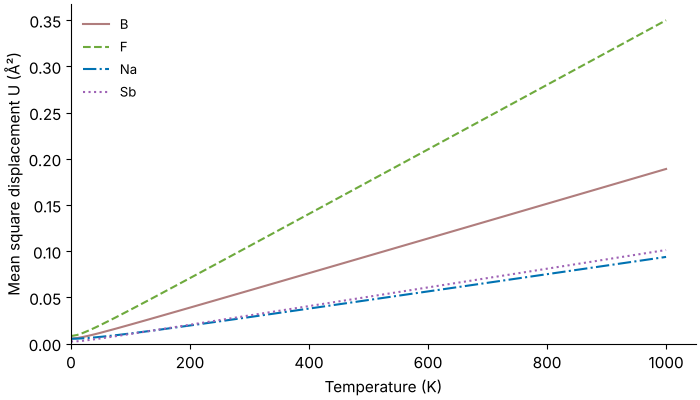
The harmonic mean square displacement along one direction in S870, averaged over directions and over each element's atoms. What remains at 0 K is zero-point motion.

#### The strongest X-ray line, worked through

For 0 0 1, d = 14.5203 Å, so 2θ = 6.08° and sin θ/λ = 0.0344 per Å. Each element's sum is over its atoms in the calculated cell of 22, and holds their phases and thermal factors.

| Element | f (electrons) | Sum, real part | Imaginary part |
| --- | --- | --- | --- |
| B | 4.87 | −0.984 | 0.858 |
| F | 8.91 | −0.654 | 0.737 |
| Na | 10.78 | 0.841 | 0.535 |
| Sb | 50.47 | 0.538 | −0.839 |

Adding f times each sum gives |F| = 36.4 electrons. The line's strength is |F|² times the number of equivalent reflections, 2, times the Lorentz and polarisation factor (1 + cos²2θ)/(sin²θ·cos θ) = 707.7. Neutrons have the same form without the factor 1 + cos²2θ.

#### Lines

From 2θ = 3.1° to 70°, 195 distinct reflections reach 1% of the strongest for X-rays or for neutrons. These are the 150 strongest. Reflections that overlap are listed apart.

| h k l | d (Å) | 2θ (°) | Equivalents | X-ray F (electrons) | X-ray strength (strongest = 100) | Neutron F (fm) | Neutron strength (strongest = 100) |
| --- | --- | --- | --- | --- | --- | --- | --- |
| 0 0 1 | 14.5203 | 6.08 | 2 | 36.4 | 100.0 | 6.6 | 41.1 |
| 0 0 2 | 7.2602 | 12.18 | 2 | 23.3 | 10.2 | 10.4 | 25.5 |
| 0 0 3 | 4.8401 | 18.32 | 2 | 40.2 | 13.1 | 10.5 | 11.6 |
| 0 1 0 | 4.4542 | 19.92 | 2 | 54.4 | 20.1 | 9.7 | 8.5 |
| 1 0 0 | 4.3824 | 20.25 | 2 | 38.3 | 9.7 | 8.0 | 5.5 |
| 0 1 1 | 4.3519 | 20.39 | 2 | 44.2 | 12.7 | 7.2 | 4.5 |
| 1 0 −1 | 4.2027 | 21.12 | 2 | 44.3 | 11.9 | 11.4 | 10.4 |
| 1 0 1 | 4.1882 | 21.20 | 2 | 43.8 | 11.5 | 9.4 | 7.0 |
| 0 1 −1 | 4.1706 | 21.29 | 2 | 31.4 | 5.9 | 11.6 | 10.5 |
| 0 1 2 | 3.9319 | 22.60 | 2 | 41.9 | 9.2 | 14.2 | 14.2 |
| 1 0 −2 | 3.7622 | 23.63 | 2 | 62.9 | 18.9 | 31.4 | 63.3 |
| 1 0 2 | 3.7416 | 23.76 | 2 | 29.4 | 4.1 | 12.7 | 10.2 |
| 0 1 −2 | 3.6745 | 24.20 | 2 | 74.6 | 25.3 | 40.4 | 100.0 |
| 0 0 4 | 3.6301 | 24.50 | 2 | 56.6 | 14.2 | 14.9 | 13.3 |
| 0 1 3 | 3.4089 | 26.12 | 2 | 63.4 | 15.6 | 33.7 | 60.0 |
| 1 1 0 | 3.3392 | 26.67 | 2 | 54.8 | 11.1 | 27.7 | 38.9 |
| 1 1 1 | 3.2920 | 27.06 | 2 | 45.6 | 7.5 | 20.3 | 20.3 |
| 1 0 −3 | 3.2587 | 27.35 | 2 | 41.9 | 6.2 | 16.2 | 12.7 |
| 1 0 3 | 3.2386 | 27.52 | 2 | 61.0 | 12.9 | 30.5 | 44.6 |
| 1 1 −1 | 3.2179 | 27.70 | 2 | 47.6 | 7.7 | 9.2 | 4.0 |
| 0 1 −3 | 3.1603 | 28.22 | 2 | 44.4 | 6.5 | 12.6 | 7.2 |
| 1 1 2 | 3.0956 | 28.82 | 2 | 14.5 | 0.7 | 18.4 | 14.9 |
| 1 1 −2 | 2.9754 | 30.01 | 2 | 28.1 | 2.3 | 9.3 | 3.5 |
| 1 −1 0 | 2.9455 | 30.32 | 2 | 44.4 | 5.6 | 21.2 | 17.9 |
| 0 1 4 | 2.9247 | 30.54 | 2 | 41.1 | 4.7 | 16.4 | 10.6 |
| −1 1 1 | 2.9177 | 30.62 | 2 | 24.1 | 1.6 | 14.6 | 8.4 |
| 0 0 5 | 2.9041 | 30.76 | 2 | 49.7 | 6.8 | 25.4 | 25.0 |
| 1 −1 1 | 2.8566 | 31.29 | 2 | 34.6 | 3.2 | 1.0 | 0.0 |
| 1 1 3 | 2.8181 | 31.73 | 2 | 40.7 | 4.2 | 10.6 | 4.1 |
| 1 0 −4 | 2.8042 | 31.89 | 2 | 15.5 | 0.6 | 23.1 | 19.3 |
| 1 0 4 | 2.7870 | 32.09 | 2 | 19.5 | 0.9 | 19.1 | 13.1 |
| −1 1 2 | 2.7826 | 32.14 | 2 | 17.4 | 0.8 | 13.9 | 6.9 |
| 0 1 −4 | 2.7149 | 32.97 | 2 | 32.7 | 2.5 | 5.1 | 0.9 |
| 1 1 −3 | 2.6840 | 33.36 | 2 | 37.4 | 3.2 | 6.0 | 1.2 |
| 1 −1 2 | 2.6792 | 33.42 | 2 | 15.1 | 0.5 | 16.5 | 9.0 |
| −1 1 3 | 2.5792 | 34.75 | 2 | 41.2 | 3.6 | 14.1 | 6.1 |
| 1 1 4 | 2.5240 | 35.54 | 2 | 37.7 | 2.8 | 15.0 | 6.7 |
| 0 1 5 | 2.5218 | 35.57 | 2 | 40.6 | 3.3 | 10.9 | 3.5 |
| 1 −1 3 | 2.4576 | 36.53 | 2 | 13.9 | 0.4 | 13.6 | 5.2 |
| 0 0 6 | 2.4201 | 37.12 | 2 | 24.3 | 1.1 | 16.9 | 7.8 |
| 1 0 5 | 2.4139 | 37.22 | 2 | 42.5 | 3.3 | 13.8 | 5.2 |
| 1 1 −4 | 2.3962 | 37.50 | 2 | 10.7 | 0.2 | 19.9 | 10.7 |
| 0 1 −5 | 2.3524 | 38.23 | 2 | 49.0 | 4.1 | 10.3 | 2.8 |
| −1 1 4 | 2.3506 | 38.26 | 2 | 45.1 | 3.5 | 20.7 | 11.1 |
| 1 1 5 | 2.2501 | 40.04 | 2 | 59.7 | 5.5 | 39.8 | 37.9 |
| 1 −1 4 | 2.2288 | 40.44 | 2 | 86.3 | 11.2 | 53.8 | 67.8 |
| 0 2 0 | 2.2271 | 40.47 | 2 | 31.7 | 1.5 | 10.2 | 2.4 |
| 0 2 1 | 2.2268 | 40.48 | 2 | 41.0 | 2.5 | 33.2 | 25.8 |
| 0 1 6 | 2.1975 | 41.04 | 2 | 57.2 | 4.8 | 32.0 | 23.5 |
| 2 0 0 | 2.1912 | 41.16 | 2 | 52.9 | 4.0 | 32.0 | 23.3 |
| 0 2 −1 | 2.1768 | 41.45 | 2 | 33.4 | 1.6 | 12.6 | 3.6 |
| 0 2 2 | 2.1759 | 41.47 | 2 | 39.3 | 2.2 | 9.3 | 1.9 |
| 2 0 −1 | 2.1687 | 41.61 | 2 | 38.1 | 2.0 | 18.1 | 7.3 |
| 2 0 1 | 2.1647 | 41.69 | 2 | 63.3 | 5.6 | 35.0 | 27.3 |
| 1 1 −5 | 2.1369 | 42.26 | 2 | 35.3 | 1.7 | 10.7 | 2.5 |
| −1 1 5 | 2.1265 | 42.47 | 2 | 55.4 | 4.1 | 35.7 | 27.4 |
| 1 0 −6 | 2.1241 | 42.53 | 2 | 27.2 | 1.0 | 27.3 | 16.0 |
| 1 0 6 | 2.1129 | 42.76 | 2 | 24.8 | 0.8 | 27.8 | 16.4 |
| 2 0 −2 | 2.1014 | 43.01 | 2 | 38.0 | 1.9 | 9.1 | 1.7 |
| 1 2 0 | 2.0938 | 43.17 | 2 | 40.7 | 2.1 | 8.7 | 1.6 |
| 1 2 1 | 2.0927 | 43.20 | 2 | 13.5 | 0.2 | 12.7 | 3.4 |
| 0 2 −2 | 2.0853 | 43.36 | 2 | 45.7 | 2.7 | 18.4 | 7.1 |
| 0 2 3 | 2.0841 | 43.38 | 2 | 51.4 | 3.4 | 27.2 | 15.4 |
| 0 1 −6 | 2.0619 | 43.87 | 2 | 57.3 | 4.1 | 30.6 | 19.0 |
| 1 2 −1 | 2.0527 | 44.08 | 2 | 36.5 | 1.6 | 28.4 | 16.2 |
| 1 2 2 | 2.0494 | 44.15 | 2 | 11.2 | 0.2 | 21.0 | 8.9 |
| 2 1 −1 | 2.0421 | 44.32 | 2 | 57.1 | 4.0 | 29.9 | 17.9 |
| 1 −1 5 | 2.0140 | 44.97 | 2 | 53.2 | 3.3 | 32.0 | 19.9 |
| 1 1 6 | 2.0099 | 45.07 | 2 | 22.7 | 0.6 | 12.4 | 3.0 |
| 2 1 2 | 2.0074 | 45.13 | 2 | 54.1 | 3.4 | 29.3 | 16.6 |
| 2 0 −3 | 2.0008 | 45.29 | 2 | 45.6 | 2.4 | 21.6 | 9.0 |
| 2 0 3 | 1.9915 | 45.51 | 2 | 27.2 | 0.9 | 13.3 | 3.4 |
| 2 1 −2 | 1.9765 | 45.88 | 2 | 46.4 | 2.4 | 21.1 | 8.3 |
| 1 2 3 | 1.9714 | 46.00 | 2 | 48.5 | 2.6 | 16.1 | 4.8 |
| 0 2 4 | 1.9659 | 46.14 | 2 | 39.4 | 1.7 | 11.1 | 2.3 |
| 0 1 7 | 1.9375 | 46.85 | 2 | 50.1 | 2.7 | 19.1 | 6.6 |
| 2 1 3 | 1.9248 | 47.18 | 2 | 46.9 | 2.3 | 10.6 | 2.0 |
| −1 1 6 | 1.9218 | 47.26 | 2 | 26.7 | 0.8 | 15.0 | 4.0 |
| 1 1 −6 | 1.9128 | 47.50 | 2 | 21.7 | 0.5 | 10.6 | 2.0 |
| −1 2 1 | 1.8928 | 48.03 | 2 | 27.1 | 0.8 | 23.7 | 9.8 |
| 2 1 −3 | 1.8843 | 48.26 | 2 | 19.8 | 0.4 | 10.4 | 1.9 |
| 2 0 −4 | 1.8811 | 48.35 | 2 | 42.8 | 1.8 | 16.3 | 4.6 |
| 1 0 −7 | 1.8794 | 48.39 | 2 | 39.0 | 1.5 | 11.5 | 2.3 |
| 2 −1 0 | 1.8756 | 48.50 | 2 | 38.4 | 1.5 | 22.1 | 8.3 |
| 2 0 4 | 1.8708 | 48.63 | 2 | 42.0 | 1.8 | 14.4 | 3.5 |
| 1 0 7 | 1.8704 | 48.64 | 2 | 13.5 | 0.2 | 15.0 | 3.9 |
| −1 2 2 | 1.8619 | 48.88 | 2 | 37.6 | 1.4 | 17.7 | 5.3 |
| 1 −2 1 | 1.8605 | 48.92 | 2 | 55.3 | 3.0 | 25.1 | 10.6 |
| 0 2 −4 | 1.8372 | 49.58 | 2 | 39.7 | 1.5 | 22.6 | 8.4 |
| 2 1 4 | 1.8222 | 50.01 | 2 | 46.1 | 2.0 | 21.6 | 7.6 |
| 1 −1 6 | 1.8219 | 50.02 | 2 | 17.9 | 0.3 | 15.6 | 4.0 |
| 0 0 8 | 1.8150 | 50.23 | 2 | 45.7 | 1.9 | 21.0 | 7.1 |
| 2 1 −4 | 1.7767 | 51.39 | 2 | 42.1 | 1.5 | 12.2 | 2.3 |
| −2 1 3 | 1.7713 | 51.56 | 2 | 39.0 | 1.3 | 15.1 | 3.5 |
| 2 0 5 | 1.7439 | 52.43 | 2 | 28.0 | 0.7 | 14.9 | 3.3 |
| −1 1 7 | 1.7411 | 52.52 | 2 | 32.9 | 0.9 | 21.1 | 6.6 |
| 2 −1 3 | 1.7273 | 52.97 | 2 | 24.4 | 0.5 | 12.0 | 2.1 |
| 0 1 8 | 1.7272 | 52.97 | 2 | 34.0 | 0.9 | 15.8 | 3.7 |
| 1 1 −7 | 1.7223 | 53.14 | 2 | 37.5 | 1.1 | 14.2 | 3.0 |
| 0 2 −5 | 1.7059 | 53.69 | 2 | 50.7 | 2.0 | 26.9 | 10.5 |
| 2 2 1 | 1.6686 | 54.99 | 2 | 20.1 | 0.3 | 21.7 | 6.5 |
| 2 1 −5 | 1.6633 | 55.18 | 2 | 43.0 | 1.4 | 21.0 | 6.1 |
| 1 −1 7 | 1.6542 | 55.51 | 2 | 26.5 | 0.5 | 15.0 | 3.1 |
| 2 2 2 | 1.6460 | 55.81 | 2 | 30.9 | 0.7 | 13.8 | 2.6 |
| 1 2 −5 | 1.6459 | 55.81 | 2 | 53.0 | 2.0 | 27.9 | 10.6 |
| 0 1 −8 | 1.6380 | 56.10 | 2 | 28.1 | 0.6 | 15.2 | 3.1 |
| 0 0 9 | 1.6134 | 57.04 | 2 | 30.5 | 0.6 | 19.6 | 5.0 |
| 2 2 −2 | 1.6089 | 57.21 | 2 | 38.8 | 1.0 | 18.8 | 4.6 |
| 2 2 3 | 1.6043 | 57.39 | 2 | 38.6 | 1.0 | 14.3 | 2.7 |
| 2 1 6 | 1.5969 | 57.68 | 2 | 21.0 | 0.3 | 18.3 | 4.3 |
| −1 1 8 | 1.5841 | 58.19 | 2 | 33.6 | 0.7 | 15.5 | 3.0 |
| 0 2 7 | 1.5788 | 58.41 | 2 | 41.3 | 1.1 | 23.9 | 7.3 |
| −1 2 6 | 1.5418 | 59.95 | 2 | 35.5 | 0.8 | 16.2 | 3.2 |
| 1 2 −6 | 1.5325 | 60.35 | 2 | 28.1 | 0.5 | 13.5 | 2.2 |
| 1 2 7 | 1.5267 | 60.60 | 2 | 40.3 | 1.0 | 14.6 | 2.5 |
| −2 1 6 | 1.5100 | 61.35 | 2 | 39.1 | 0.9 | 25.1 | 7.4 |
| 1 −1 8 | 1.5090 | 61.39 | 2 | 35.4 | 0.7 | 12.6 | 1.9 |
| 2 0 7 | 1.5017 | 61.72 | 2 | 22.2 | 0.3 | 13.2 | 2.0 |
| 2 2 −4 | 1.4877 | 62.37 | 2 | 36.3 | 0.7 | 16.5 | 3.1 |
| 2 2 5 | 1.4812 | 62.67 | 2 | 36.3 | 0.7 | 16.4 | 3.1 |
| −2 2 1 | 1.4733 | 63.05 | 2 | 38.9 | 0.8 | 25.6 | 7.4 |
| 1 3 1 | 1.4661 | 63.39 | 2 | 38.5 | 0.8 | 21.5 | 5.2 |
| 0 3 −1 | 1.4658 | 63.40 | 2 | 33.0 | 0.6 | 16.8 | 3.2 |
| 1 3 0 | 1.4628 | 63.55 | 2 | 14.3 | 0.1 | 18.7 | 3.9 |
| 0 2 8 | 1.4623 | 63.57 | 2 | 33.3 | 0.6 | 17.9 | 3.6 |
| 2 −1 6 | 1.4564 | 63.86 | 2 | 29.8 | 0.5 | 16.4 | 3.0 |
| 1 3 2 | 1.4546 | 63.95 | 2 | 38.7 | 0.8 | 22.6 | 5.6 |
| 3 0 −1 | 1.4544 | 63.96 | 2 | 32.6 | 0.6 | 15.8 | 2.7 |
| 3 1 0 | 1.4424 | 64.56 | 2 | 36.9 | 0.7 | 17.9 | 3.5 |
| 3 1 1 | 1.4379 | 64.78 | 2 | 29.1 | 0.4 | 20.7 | 4.6 |
| 3 0 2 | 1.4304 | 65.17 | 2 | 27.5 | 0.4 | 16.6 | 3.0 |
| 1 2 8 | 1.4203 | 65.69 | 2 | 33.0 | 0.6 | 14.9 | 2.4 |
| −2 1 7 | 1.4178 | 65.82 | 2 | 28.9 | 0.4 | 14.0 | 2.1 |
| 0 1 10 | 1.4125 | 66.10 | 2 | 33.4 | 0.6 | 17.4 | 3.2 |
| 0 3 4 | 1.4123 | 66.11 | 2 | 30.5 | 0.5 | 18.3 | 3.5 |
| 2 0 −8 | 1.4021 | 66.65 | 2 | 35.2 | 0.6 | 19.7 | 4.0 |
| 3 0 −3 | 1.4009 | 66.71 | 2 | 15.7 | 0.1 | 13.9 | 2.0 |
| 3 0 3 | 1.3961 | 66.98 | 2 | 22.7 | 0.2 | 15.6 | 2.5 |
| 2 0 8 | 1.3935 | 67.11 | 2 | 32.1 | 0.5 | 13.4 | 1.8 |
| 0 3 −3 | 1.3902 | 67.30 | 2 | 19.9 | 0.2 | 21.6 | 4.8 |
| 2 1 8 | 1.3854 | 67.56 | 2 | 35.3 | 0.6 | 16.1 | 2.6 |
| 1 −1 9 | 1.3837 | 67.66 | 2 | 27.0 | 0.3 | 15.5 | 2.5 |
| 1 0 10 | 1.3758 | 68.10 | 2 | 31.5 | 0.5 | 17.9 | 3.3 |
| 3 1 −3 | 1.3754 | 68.12 | 2 | 21.9 | 0.2 | 14.2 | 2.1 |
| 2 −1 7 | 1.3661 | 68.65 | 2 | 27.3 | 0.3 | 19.3 | 3.7 |
| 0 3 5 | 1.3646 | 68.73 | 2 | 25.1 | 0.3 | 18.3 | 3.3 |
| 0 2 −8 | 1.3575 | 69.15 | 2 | 23.9 | 0.3 | 19.4 | 3.7 |
| 1 −2 7 | 1.3535 | 69.38 | 2 | 32.8 | 0.5 | 25.7 | 6.5 |
| 0 1 −10 | 1.3507 | 69.54 | 2 | 30.1 | 0.4 | 21.5 | 4.5 |
| −1 3 2 | 1.3501 | 69.57 | 2 | 29.9 | 0.4 | 15.5 | 2.4 |

### Limits

As a test, six supercells were drawn from the harmonic phonons' own distribution of displacements, with zero-point motion. This is the rms force that the harmonic constants miss in them, as a share of the whole, at the first of 100, 300 and 600 K where it passes 40%. The test's supercell is smaller than the phonons', and has harmonic constants of its own. A large share need not shift an element's mean frequency much.

| T (K) | All atoms of S870 | B | F | Na | Sb |
| --- | --- | --- | --- | --- | --- |
| 100 | 43% | 26% | 54% | 34% | 24% |

Texture, absorption, anomalous scattering and diffuse scattering are left out. No thermal expansion could be calculated for S870, so its cell is the static one, and a warm sample's lines would shift. Neutrons are strongly absorbed by natural B, and that absorption is left out. For these phonons DFT's structure of S870 was relaxed afresh in the learned potential, which changed it by 5.3% in volume and up to 0.14 Å in an atom's place. Only the thermal motion and expansion come from the result, which can differ from the search's structure too. With the force constants interpolated between the supercell's own wave vectors, S870 has imaginary modes down to 0.65i THz, which are left out of any sum that meets them. At q = (−1/2, 0, −1/2) in the conventional cell's reciprocal axes, interpolation gives 0.42i THz, and a supercell that holds that wave vector gives 0.41i THz. So the structure may distort when cold, and values that hang on the lowest modes are unsure. In S870 43% of the rms force at 100 K isn't harmonic, so its values at that temperature and above are rough. No separate long-range electric term is added to the phonons, so the splitting of longitudinal from transverse optical modes is missing at Γ and rough near it.

## Local structure and the atoms' vibrations of polymorph S870

The phonons here are calculated in the learned interatomic potential that was used for the structure search.

Total scattering and X-ray absorption fine structure see distances between atoms, blurred by vibration. Neighbours tend to move together, so the blur is less than their separate motions would give. For two atoms joined by the unit vector d, the mean square relative displacement is σ² = d·U₁·d + d·U₂·d − 2⟨(d·u₁)(d·u₂)⟩, where U is an atom's own mean square displacement and the last term is summed over all the phonons with their phases.

### Polymorph S870

The phonons are the learned potential's, from a supercell of 2398 atoms and a mesh of 14×14×4 wave vectors. Distances are those of its static structure, with no thermal expansion.

#### Near contacts

Each row is a set of contacts that symmetry makes equal, in the first shell of its two elements. Two elements are listed if their shortest distance is within 1.25 times the larger of their nearest-neighbour distances. A shell ends at the widest gap in their distances that begins within 1.35 times the shortest. σ² is in Å². The last column is the share of the two atoms' separate motion at 300 K that their moving together removes.

| Pair | Length (Å) | In the primitive cell | σ² at 20 K | σ² at 100 K | σ² at 200 K | σ² at 300 K | σ² at 450 K | σ² at 600 K | Correlation |
| --- | --- | --- | --- | --- | --- | --- | --- | --- | --- |
| B–F | 1.301 | 1 | 0.0018 | 0.0018 | 0.0018 | 0.0018 | 0.0018 | 0.0020 | 99% |
| B–F | 1.304 | 1 | 0.0018 | 0.0018 | 0.0018 | 0.0018 | 0.0019 | 0.0020 | 98% |
| B–F | 1.308 | 1 | 0.0018 | 0.0018 | 0.0019 | 0.0019 | 0.0020 | 0.0022 | 98% |
| B–F | 1.310 | 1 | 0.0018 | 0.0018 | 0.0018 | 0.0019 | 0.0019 | 0.0021 | 99% |
| B–F | 1.310 | 1 | 0.0018 | 0.0018 | 0.0018 | 0.0018 | 0.0019 | 0.0020 | 99% |
| B–F | 1.312 | 1 | 0.0018 | 0.0018 | 0.0018 | 0.0019 | 0.0019 | 0.0021 | 98% |
| B–F | 1.312 | 1 | 0.0018 | 0.0018 | 0.0018 | 0.0019 | 0.0019 | 0.0021 | 98% |
| B–F | 1.315 | 1 | 0.0018 | 0.0019 | 0.0019 | 0.0019 | 0.0020 | 0.0021 | 99% |
| B–F | 1.318 | 1 | 0.0019 | 0.0019 | 0.0019 | 0.0019 | 0.0020 | 0.0021 | 98% |
| B–F | 1.391 | 1 | 0.0024 | 0.0024 | 0.0024 | 0.0025 | 0.0027 | 0.0030 | 96% |
| B–F | 1.394 | 1 | 0.0023 | 0.0024 | 0.0024 | 0.0024 | 0.0026 | 0.0029 | 93% |
| B–F | 1.397 | 1 | 0.0024 | 0.0024 | 0.0024 | 0.0025 | 0.0027 | 0.0030 | 96% |
| B–F | 1.398 | 1 | 0.0024 | 0.0024 | 0.0024 | 0.0025 | 0.0027 | 0.0030 | 92% |
| Na–F | 2.283 | 1 | 0.0068 | 0.0082 | 0.0121 | 0.0167 | 0.0240 | 0.0315 | 77% |
| Na–F | 2.341 | 1 | 0.0078 | 0.0099 | 0.0154 | 0.0216 | 0.0314 | 0.0414 | 57% |
| Na–F | 2.357 | 1 | 0.0076 | 0.0104 | 0.0167 | 0.0236 | 0.0344 | 0.0454 | 70% |
| Na–F | 2.375 | 1 | 0.0083 | 0.0110 | 0.0174 | 0.0246 | 0.0359 | 0.0473 | 56% |
| Na–F | 2.435 | 1 | 0.0091 | 0.0127 | 0.0208 | 0.0297 | 0.0436 | 0.0576 | 46% |
| Na–F | 2.467 | 1 | 0.0102 | 0.0154 | 0.0260 | 0.0375 | 0.0552 | 0.0731 | 36% |
| Na–F | 2.483 | 1 | 0.0098 | 0.0143 | 0.0239 | 0.0343 | 0.0505 | 0.0668 | 33% |
| Na–F | 2.498 | 1 | 0.0114 | 0.0187 | 0.0324 | 0.0471 | 0.0696 | 0.0924 | 31% |
| Sb–F | 1.904 | 1 | 0.0017 | 0.0017 | 0.0018 | 0.0020 | 0.0024 | 0.0029 | 96% |
| Sb–F | 1.910 | 1 | 0.0017 | 0.0017 | 0.0018 | 0.0020 | 0.0024 | 0.0029 | 97% |
| Sb–F | 1.944 | 1 | 0.0020 | 0.0020 | 0.0022 | 0.0026 | 0.0032 | 0.0040 | 96% |

Where a shell is narrow, a measurement sees its thermal σ² and the static variance of its lengths added together. By kind, and split at any gap of over 0.2 Å, these are:

| Pair | Contacts in the primitive cell | Mean length (Å) | Static variance (Å²) | Thermal σ² at 20 K (Å²) | At 300 K | Range of lengths (Å) | Range of σ² at 300 K |
| --- | --- | --- | --- | --- | --- | --- | --- |
| B–F | 13 | 1.336 | 0.0016 | 0.0020 | 0.0020 | 1.301 to 1.398 | 0.0018 to 0.0025 |
| Na–F | 8 | 2.405 | 0.0052 | 0.0089 | 0.0294 | 2.283 to 2.498 | 0.0167 to 0.0471 |
| Sb–F | 3 | 1.919 | 0.0003 | 0.0018 | 0.0022 | 1.904 to 1.944 | 0.0020 to 0.0026 |

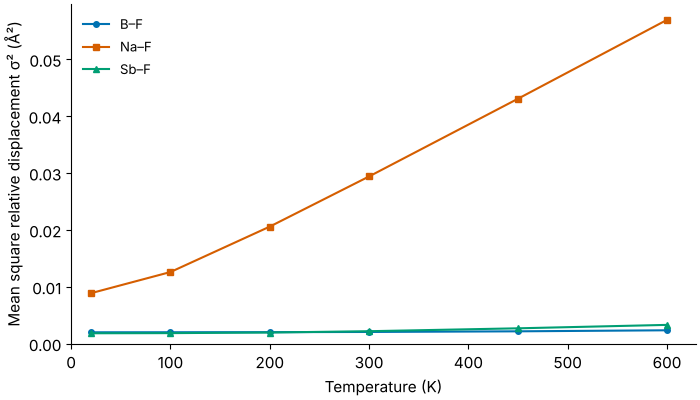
The mean σ² of each kind of near contact in S870. A stiff bond has a small value that rises slowly.

#### Pair distribution

Every pair within 13.5 Å adds a Gaussian of variance σ² at its distance. With ρᵢⱼ(r) the pairs of two elements per Å and per atom, each counted from both of its atoms, ρ the atoms per Å³ and w an element's weight, G(r) = Σ wᵢ·wⱼ·ρᵢⱼ(r)/(⟨w⟩²·r) − 4πr·ρ. Here ρ = 1/13.718. For X-rays w is taken as the atomic number, and for neutrons it is the natural element's scattering length in pymatgen's table. At 300 K, in 1/Å²:

| r (Å) | X-rays | neutrons |
| --- | --- | --- |
| 1.20 | −0.98 | −0.84 |
| 1.30 | 1.38 | 4.78 |
| 1.40 | −0.11 | 1.41 |
| 1.50 | −1.26 | −1.15 |
| 1.60 | −1.44 | −1.44 |
| 1.70 | −1.52 | −1.52 |
| 1.80 | −1.35 | −1.54 |
| 1.90 | 3.12 | −0.52 |
| 2.00 | −0.44 | −1.38 |
| 2.10 | −1.55 | −1.54 |
| 2.20 | 0.14 | 0.70 |
| 2.30 | 1.65 | 2.64 |
| 2.40 | −0.50 | −0.45 |
| 2.50 | −0.44 | −0.45 |
| 2.60 | −0.02 | 0.14 |
| 2.70 | 0.26 | 0.59 |
| 2.80 | 0.27 | 0.69 |
| 2.90 | 0.13 | 0.56 |
| 3.00 | −0.16 | 0.30 |
| 3.10 | −0.54 | −0.04 |
| 3.20 | −0.87 | −0.35 |
| 3.30 | −1.06 | −0.55 |
| 3.40 | −1.14 | −0.65 |
| 3.50 | −1.12 | −0.71 |
| 3.60 | −0.99 | −0.72 |
| 3.70 | −0.78 | −0.64 |
| 3.80 | −0.61 | −0.47 |
| 3.90 | −0.51 | −0.23 |
| 4.00 | −0.40 | 0.00 |
| 4.10 | −0.16 | 0.19 |
| 4.20 | 0.34 | 0.37 |
| 4.30 | 1.27 | 0.63 |
| 4.40 | 2.44 | 0.96 |
| 4.50 | 3.16 | 1.22 |
| 4.60 | 3.00 | 1.25 |
| 4.70 | 2.29 | 1.10 |
| 4.80 | 1.61 | 0.92 |
| 4.90 | 1.16 | 0.77 |
| 5.00 | 0.85 | 0.61 |
| 5.10 | 0.51 | 0.42 |
| 5.20 | 0.08 | 0.19 |
| 5.30 | −0.37 | −0.08 |
| 5.40 | −0.76 | −0.34 |
| 5.50 | −0.98 | −0.53 |
| 5.60 | −0.98 | −0.61 |
| 5.70 | −0.79 | −0.61 |
| 5.80 | −0.51 | −0.55 |
| 5.90 | −0.29 | −0.51 |
| 6.00 | −0.23 | −0.55 |
| 6.10 | −0.33 | −0.64 |
| 6.20 | −0.47 | −0.70 |
| 6.30 | −0.54 | −0.68 |
| 6.40 | −0.50 | −0.59 |
| 6.50 | −0.37 | −0.43 |
| 6.60 | −0.12 | −0.17 |
| 6.70 | 0.21 | 0.16 |
| 6.80 | 0.47 | 0.46 |
| 6.90 | 0.57 | 0.64 |
| 7.00 | 0.49 | 0.66 |
| 7.10 | 0.33 | 0.57 |
| 7.20 | 0.17 | 0.44 |
| 7.30 | 0.08 | 0.32 |
| 7.40 | 0.07 | 0.24 |
| 7.50 | 0.12 | 0.18 |
| 7.60 | 0.18 | 0.13 |
| 7.70 | 0.16 | 0.09 |
| 7.80 | 0.05 | 0.04 |
| 7.90 | −0.12 | −0.02 |
| 8.00 | −0.32 | −0.08 |

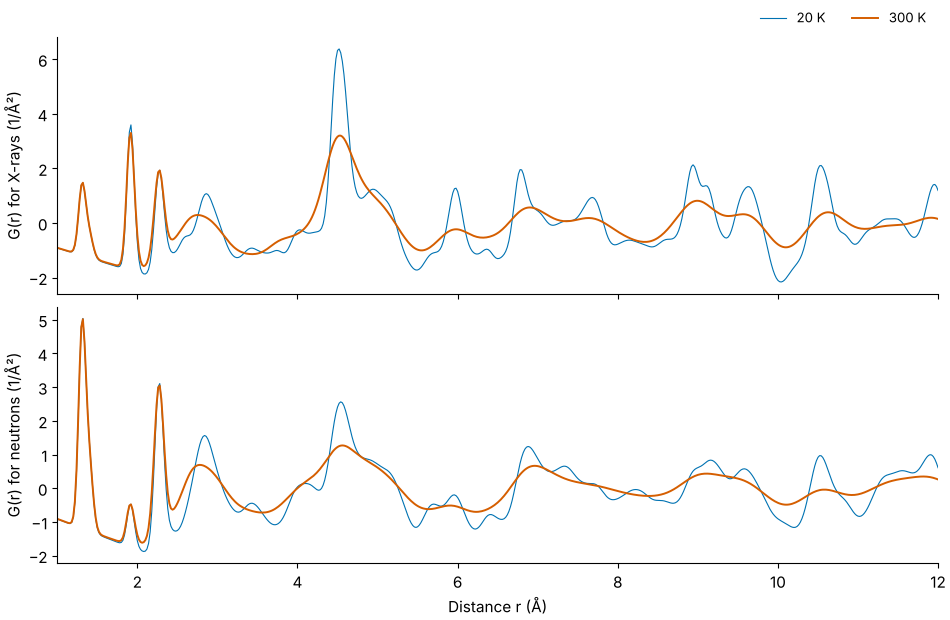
The reduced pair distribution function of S870 at 20 and 300 K, weighted for X-rays and for neutrons. The peaks' widths come from harmonic vibration alone, with no instrument's blur.

#### Kinetic energies and isotopes

An atom's kinetic energy K is half of its share of every mode's energy, and its mean force constant is its mass times its mean square angular frequency. K exceeds the classical 3kT/2 by an amount that, when hot, goes as the force constant over the mass, so among one element's sites the stiffest draws the heavy isotopes most. Modes too soft to count elsewhere are given their classical energy here. For a nominal isotope one unit heavier than the element's mean mass m, whether or not it has one, ln β = (K/kT − 3/2)/(m + 1), to first order in the mass. For the first site below at 300 K that is (95.506/25.852 − 1.5)/(10.81 + 1) = 185.80×10⁻³. Between two phases at equilibrium the difference of their 1000 ln β is the vibrational part of the fractionation, per thousand. In the heaviest elements the nucleus's size matters more.

| Element | Atoms | Nearest neighbour (Å) | K at 20 K (meV) | K at 300 K | K at 600 K | Force constant (N/m) | 1000 ln β at 300 K | At 600 K |
| --- | --- | --- | --- | --- | --- | --- | --- | --- |
| B | 1 | 1.308 | 87.682 | 95.506 | 115.378 | 759 | 185.80 | 61.94 |
| B | 1 | 1.301 | 88.570 | 96.214 | 115.889 | 770 | 188.12 | 62.78 |
| B | 1 | 1.304 | 89.196 | 96.708 | 116.166 | 775 | 189.74 | 63.23 |
| B | 1 | 1.391 | 87.447 | 92.671 | 111.320 | 643 | 176.52 | 55.29 |
| F | 1 | 1.310 | 31.486 | 53.192 | 86.319 | 292 | 27.88 | 8.48 |
| F | 1 | 1.398 | 32.769 | 51.622 | 84.834 | 232 | 24.84 | 7.04 |
| F | 1 | 1.301 | 31.565 | 53.632 | 86.682 | 307 | 28.73 | 8.83 |
| F | 1 | 1.910 | 27.534 | 47.556 | 82.288 | 147 | 16.98 | 4.58 |
| F | 1 | 1.312 | 31.749 | 53.157 | 86.281 | 291 | 27.81 | 8.44 |
| F | 1 | 1.391 | 32.302 | 51.459 | 84.754 | 229 | 24.53 | 6.96 |
| F | 1 | 1.312 | 30.495 | 53.032 | 86.230 | 289 | 27.57 | 8.39 |
| F | 1 | 1.397 | 33.449 | 51.787 | 84.914 | 234 | 25.16 | 7.12 |
| F | 1 | 1.304 | 31.692 | 53.493 | 86.568 | 302 | 28.46 | 8.72 |
| F | 1 | 1.944 | 24.161 | 45.740 | 81.261 | 114 | 13.47 | 3.58 |
| F | 1 | 1.904 | 27.409 | 47.517 | 82.278 | 147 | 16.90 | 4.57 |
| F | 1 | 1.394 | 33.222 | 51.793 | 84.939 | 235 | 25.17 | 7.14 |
| F | 1 | 1.315 | 32.426 | 53.240 | 86.291 | 290 | 27.97 | 8.45 |
| F | 1 | 1.318 | 32.691 | 53.236 | 86.265 | 289 | 27.96 | 8.42 |
| F | 1 | 1.310 | 31.825 | 53.268 | 86.362 | 294 | 28.03 | 8.52 |
| F | 1 | 1.308 | 31.925 | 53.421 | 86.473 | 298 | 28.32 | 8.62 |
| Na | 1 | 2.283 | 15.904 | 41.143 | 78.762 | 44 | 3.81 | 0.97 |
| Sb | 1 | 1.904 | 14.354 | 42.512 | 79.565 | 399 | 1.18 | 0.32 |

### Limits

As a test, six supercells were drawn from the harmonic phonons' own distribution of displacements, with zero-point motion. This is the rms force that the harmonic constants miss in them, as a share of the whole, at the first of 100, 300 and 600 K where it passes 40%. The test's supercell is smaller than the phonons', and has harmonic constants of its own. A large share need not shift an element's mean frequency much.

| T (K) | All atoms of S870 | B | F | Na | Sb |
| --- | --- | --- | --- | --- | --- |
| 100 | 43% | 26% | 54% | 34% | 24% |

The motion is harmonic, so the peaks are symmetric. These values have no error bar of their own. For these phonons DFT's structure of S870 was relaxed afresh in the learned potential, which changed it by 5.3% in volume and up to 0.14 Å in an atom's place. The phonons are those of the result, which can differ from the search's structure too. With the force constants interpolated between the supercell's own wave vectors, S870 has imaginary modes down to 0.65i THz, which are left out of any sum that meets them. At q = (−1/2, 0, −1/2) in the conventional cell's reciprocal axes, interpolation gives 0.42i THz, and a supercell that holds that wave vector gives 0.41i THz. So the structure may distort when cold, and values that hang on the lowest modes are unsure. In S870 43% of the rms force at 100 K isn't harmonic, so its values at that temperature and above are rough. No separate long-range electric term is added to the phonons, so the splitting of longitudinal from transverse optical modes is missing at Γ and rough near it. Neutrons are strongly absorbed by natural B, and that absorption is left out.
